# Simulated properties of RbVPo3, polymorph S2

The nominal charges in RbVPo3 are Rb +1, V +5 and Po -2. A structure search gave the polymorphs and their orderings their names. “The learned potential” is the interatomic potential of that search. PET-MAD and PET-OMat are open learned potentials, and are named wherever they're used. Our DFT code, like VASP, is a plane-wave DFT code. r²SCAN+EpsX is a hybrid whose share of exact exchange is set by the crystal's calculated ε∞. These logs supplement a report on the compound, whose other calculations supply the inputs that aren't derived here.

S2, an ordered state, as partly relaxed in r²SCAN+rVV10 with no U, in fractional coordinates:
P1; a 7.647, b 9.547, c 12.085, α 94.3, β 108.4, γ 113.5
Rb 0.635 0.993 0.264
Rb 0.210 0.541 0.989
Rb 0.173 0.812 0.525
Rb 0.478 0.265 0.801
V 0.052 0.013 0.021
V 0.516 0.533 0.518
V 0.264 0.273 0.272
V 0.816 0.794 0.769
Po 0.906 0.219 0.090
Po 0.097 0.403 0.395
Po 0.857 0.092 0.815
Po 0.712 0.857 0.545
Po 0.748 0.715 0.975
Po 0.395 0.588 0.701
Po 0.446 0.260 0.107
Po 0.581 0.573 0.309
Po 0.234 0.903 0.894
Po 0.876 0.546 0.683
Po 0.111 0.949 0.245
Po 0.497 0.233 0.481
Rb has 8 or 9 Po at 3.60–4.34 Å (uncounted ones from 4.43); V has 6 Po at 2.73–2.82 Å.
By those neighbours, the Rb polyhedra share corners, edges and faces with one another and form a three-dimensional network; the V polyhedra share faces with one another and form chains. All the bonds between cations and anions together form a three-dimensional network.

A calculation below may use another cell or other axes, or relax the structure again.

## Magnetism of RbVPo3, polymorph S2

These runs are our DFT code's, and start from VASP's structure. Unless another functional is named they are based on r²SCAN, with a Hubbard U where the polymorph has one.

These runs look for the magnetic ground state. They fix a Hubbard U, try several fillings of the open shells, and go on to compare spin orders where there are any to compare.

Starting structure, polymorph S2, from a relaxation in r²SCAN+rVV10 that didn't meet its tolerances
atoms  volume (Å³ an atom)
20     37.354

The state that goes on, after relaxation of the cell and atoms in r²SCAN+D4, polymorph S2
state                    atoms  volume (Å³ an atom)  space group  E (eV)         gap (eV)  moments (μB)
start 1 (stopped short)  20     37.354               P1           -227654.18252  0.053     V +1.57,+0.73,+1.48,+1.61 Po |m| 0.06 to 0.10

The primitive cell to which the supercells and wavevectors below refer, and its spins, polymorph S2
a =   7.6467  -0.0032   0.0168  (Å; length 7.647)
b =   3.8107   8.7531  -0.1130  (Å; length 9.547)
c =  -3.8401   2.7974  11.1124  (Å; length 12.085)
element  fractional position   moment (μB)
V        0.9508 0.0127 0.9801  +1.57
V        0.4850 0.5354 0.4807  +0.73
V        0.7373 0.2729 0.7282  +1.48
V        0.1858 0.7934 0.2324  +1.61

Heisenberg fit, E = −Σ J s·s′ over pairs of unit spins within 9.0 Å, polymorph S2: 2 orders, rms energy 18.280 meV, rms miss of an order that is left out 14.904 meV
pair  distance (Å)  pairs a cell  J (meV)         error (meV)
V–V   3.08–3.08     1             not determined
V–V   3.21–3.22     2             not determined
V–V   3.26–3.26     1             not determined
V–V   6.28–6.28     1             not determined
V–V   6.32–6.32     1             not determined
V–V   6.42–6.42     1             not determined
V–V   6.46–6.46     1             not determined
V–V   7.65–7.65     4             -2.120          1.211
V–V   7.96–7.96     1             not determined
V–V   8.01–8.01     1             not determined
V–V   8.24–8.25     2             not determined
V–V   8.28–8.28     1             not determined
V–V   8.31–8.31     1             not determined
V–V   8.42–8.43     2             not determined
V–V   8.52–8.52     1             not determined
V–V   8.55–8.57     3             not determined
V–V   8.60–8.60     1             not determined
V–V   8.62–8.62     1             not determined
V–V   8.73–8.73     2             not determined
V–V   8.84–8.84     2             not determined
V–V   8.86–8.87     3             not determined
V–V   8.88–8.89     1             not determined

No Monte Carlo for polymorph S2, as the fit doesn't determine the couplings: it has under four orders
range of the orders' energies, a spin, over k_B (K): 71.2

The lowest order after its own relaxation in r²SCAN+D4, polymorph S2. A supercell has its own k-mesh, so this energy doesn't compare with the primitive cell's
state         atoms  volume (Å³ an atom)  space group  E (eV)         gap (eV)  moments (μB)
lowest order  40     38.13                P1           -455310.19363  0.292     V +1.92,-2.08,-2.05,-2.18,-1.92,+2.08,+2.05,+2.18 Po |m| 0.01 to 0.14



Our DFT code, the lowest of the runs with spin–orbit coupling, polymorph S2. Fully relativistic potentials give this energy a zero of its own
Magnetization: |M| = 0.0000 μB,  M = (+0.0000, +0.0000, -0.0000) μB
E sigma→0 (E₀):  -453777.573019 eV

### Limits

An order is the lowest only among the collinear ones that were tried, and on the one state of the open shells that they started from. Any temperature is for classical spins with fitted couplings. For an open f shell that isn't half filled, those leave out the shell's large anisotropy, and the temperature is no prediction.

## Thermal conductivity of the lattice of polymorph S2

The potential here is PET-MAD (pet-mad-s v1.6.0), an open one that learned r²SCAN and covers these elements. It has no spin–orbit coupling, and no bar covers that. Po is given a mass of 208.98, and the heat and damage of radioactive decay are left out.

Phonons carry heat in two ways. Each mode travels as a particle until it is scattered, which gives κ = Σ c·v·v·τ/V from its heat capacity c, group velocity v and lifetime τ. Where branches lie closer together than their widths, heat also passes between them like a wave. That second part, the coherence, comes from the terms of the Green–Kubo formula that join two different branches at one wave vector, each weighted by a Lorentzian of their difference in frequency with the sum of their widths. It is negligible in simple crystals, but its share grows with temperature, and it can dominate in large or soft cells. Both need the modes' widths, and so the cubic part of the energy.

### Polymorph S2

The structure (20 atoms in the primitive cell) is at rest in the potential, and its harmonic constants come from a supercell of 160 atoms.

#### How anharmonic it is

Six supercells were drawn at each temperature from the harmonic phonons' own distribution of displacements, with zero-point motion and without modes under 0.3 THz. The measure is the rms of the force that the harmonic constants miss, over the rms of the whole force. Perturbation theory is taken here to be rough where that passes 0.4.

| T (K) | All atoms | V | Rb | Po |
| --- | --- | --- | --- | --- |
| 100 | 0.183 | 0.170 | 0.247 | 0.184 |
| 300 | 0.296 | 0.283 | 0.371 | 0.295 |
| 600 | 0.448 | 0.427 | 0.597 | 0.431 |

#### Third-order force constants

Each atom of the primitive cell was moved by ±0.03 Å along each axis, together with each atom within 6.76 Å of it, in a supercell of 80 atoms. That took 23,976 supercells. From the force F on a third atom, Φ = −[F(+,+) − F(+,−) − F(−,+) + F(−,−)]/(4h²), where h is the step. The constants were kept for the 12,542 ordered sets of three atoms, the first in the primitive cell, that all lie within that range of one another. They should not depend on the order of the three, and averaging over the orders changed them by 1.70%. They should also sum to zero over any one atom, since moving the whole crystal costs nothing. The cut-off breaks that rule slightly, and restoring it changed them by 2.93%.

#### Widths

A mode decays into two others, or merges with one, at a rate given by the golden rule, and its width is that rate over 2π. The sum runs over a mesh of 378 wave vectors, of which 190 are distinct, with tetrahedra for the conservation of energy. Natural isotopes add a width that doesn't depend on temperature. Widths here are full widths in THz, and a lifetime is τ = 1/(2π × width). These are the optical modes at Γ. The rule fails for a mode that is wider than its frequency, and overstates the isotopes' width in a flat branch. No separate long-range electric term is added to the phonons, so the splitting of longitudinal from transverse optical modes is missing at Γ and rough near it.

| Mode | THz | Width at 100 K | 300 K | 600 K | From isotopes | Lifetime at 300 K (ps) |
| --- | --- | --- | --- | --- | --- | --- |
| 4 | 0.64 | 0.0147 | 0.0456 | 0.0916 | 0.0000 | 3.49 |
| 5 | 0.78 | 0.0291 | 0.0895 | 0.1795 | 0.0000 | 1.78 |
| 6 | 0.89 | 0.0176 | 0.0546 | 0.1095 | 0.0000 | 2.91 |
| 7 | 0.95 | 0.0151 | 0.0466 | 0.0935 | 0.0000 | 3.41 |
| 8 | 0.96 | 0.0318 | 0.0983 | 0.1971 | 0.0001 | 1.62 |
| 9 | 1.03 | 0.0677 | 0.2068 | 0.4143 | 0.0000 | 0.769 |
| 10 | 1.09 | 0.0688 | 0.2105 | 0.4219 | 0.0001 | 0.756 |
| 11 | 1.17 | 0.0176 | 0.0549 | 0.1102 | 0.0001 | 2.90 |
| 12 | 1.20 | 0.0147 | 0.0454 | 0.0911 | 0.0002 | 3.49 |
| 13 | 1.27 | 0.0396 | 0.1214 | 0.2434 | 0.0003 | 1.31 |
| 14 | 1.29 | 0.0359 | 0.1113 | 0.2234 | 0.0001 | 1.43 |
| 15 | 1.36 | 0.0253 | 0.0820 | 0.1655 | 0.0001 | 1.94 |
| 16 | 1.36 | 0.0299 | 0.0923 | 0.1851 | 0.0000 | 1.72 |
| 17 | 1.39 | 0.0252 | 0.0777 | 0.1558 | 0.0001 | 2.05 |
| 18 | 1.42 | 0.0275 | 0.0871 | 0.1753 | 0.0000 | 1.83 |
| 19 | 1.46 | 0.0400 | 0.1228 | 0.2462 | 0.0003 | 1.29 |
| 20 | 1.48 | 0.0299 | 0.0939 | 0.1888 | 0.0001 | 1.69 |
| 21 | 1.55 | 0.0347 | 0.1075 | 0.2158 | 0.0001 | 1.48 |
| 22 | 1.56 | 0.0363 | 0.1125 | 0.2258 | 0.0001 | 1.41 |
| 23 | 1.67 | 0.0288 | 0.0876 | 0.1754 | 0.0000 | 1.82 |
| 24 | 1.70 | 0.1034 | 0.3104 | 0.6209 | 0.0004 | 0.512 |
| 25 | 1.77 | 0.0317 | 0.0990 | 0.1989 | 0.0001 | 1.61 |
| 26 | 1.83 | 0.0391 | 0.1221 | 0.2452 | 0.0001 | 1.30 |
| 27 | 1.86 | 0.0256 | 0.0819 | 0.1650 | 0.0000 | 1.94 |
| 28 | 1.89 | 0.0519 | 0.1575 | 0.3154 | 0.0001 | 1.01 |
| 29 | 1.90 | 0.0302 | 0.0953 | 0.1918 | 0.0000 | 1.67 |
| 30 | 2.03 | 0.0328 | 0.1013 | 0.2034 | 0.0002 | 1.57 |
| 31 | 2.12 | 0.0519 | 0.1566 | 0.3135 | 0.0006 | 1.01 |
| 32 | 2.14 | 0.0264 | 0.0845 | 0.1703 | 0.0001 | 1.88 |
| 33 | 2.22 | 0.0459 | 0.1403 | 0.2813 | 0.0003 | 1.13 |
| 34 | 2.24 | 0.0772 | 0.2321 | 0.4643 | 0.0004 | 0.685 |
| 35 | 2.38 | 0.0442 | 0.1368 | 0.2747 | 0.0005 | 1.16 |
| 36 | 2.40 | 0.0470 | 0.1419 | 0.2841 | 0.0006 | 1.12 |
| 37 | 2.44 | 0.0546 | 0.1688 | 0.3388 | 0.0003 | 0.942 |
| 38 | 2.47 | 0.0482 | 0.1529 | 0.3079 | 0.0003 | 1.04 |
| 39 | 2.58 | 0.0468 | 0.1396 | 0.2793 | 0.0014 | 1.13 |
| 40 | 2.59 | 0.0583 | 0.1739 | 0.3477 | 0.0009 | 0.911 |
| 41 | 2.69 | 0.0639 | 0.1888 | 0.3770 | 0.0005 | 0.841 |
| 42 | 2.77 | 0.0331 | 0.0991 | 0.1982 | 0.0000 | 1.61 |
| 43 | 2.87 | 0.0494 | 0.1469 | 0.2936 | 0.0000 | 1.08 |
| 44 | 2.92 | 0.0371 | 0.1099 | 0.2197 | 0.0000 | 1.45 |
| 45 | 2.99 | 0.0304 | 0.0931 | 0.1869 | 0.0000 | 1.71 |
| 46 | 3.01 | 0.0335 | 0.1002 | 0.2003 | 0.0000 | 1.59 |
| 47 | 3.11 | 0.0330 | 0.0987 | 0.1974 | 0.0000 | 1.61 |
| 48 | 3.43 | 0.0561 | 0.1653 | 0.3302 | 0.0000 | 0.963 |
| 49 | 3.65 | 0.0963 | 0.3303 | 0.6705 | 0.0000 | 0.482 |
| 50 | 5.28 | 0.0682 | 0.2056 | 0.4118 | 0.0000 | 0.774 |
| 51 | 5.69 | 0.1279 | 0.3778 | 0.7553 | 0.0002 | 0.421 |
| 52 | 5.74 | 0.1135 | 0.3281 | 0.6544 | 0.0001 | 0.485 |
| 53 | 6.13 | 0.0837 | 0.2352 | 0.4674 | 0.0001 | 0.676 |
| 54 | 6.16 | 0.0723 | 0.1990 | 0.3946 | 0.0002 | 0.799 |
| 55 | 6.17 | 0.0916 | 0.2590 | 0.5152 | 0.0004 | 0.614 |
| 56 | 6.20 | 0.1103 | 0.3057 | 0.6067 | 0.0000 | 0.521 |
| 57 | 6.31 | 0.0865 | 0.2388 | 0.4737 | 0.0013 | 0.663 |
| 58 | 6.35 | 0.1088 | 0.3086 | 0.6140 | 0.0002 | 0.515 |
| 59 | 6.83 | 0.1635 | 0.4355 | 0.8603 | 0.0000 | 0.365 |
| 60 | 7.73 | 0.2242 | 0.5826 | 1.1467 | 0.0000 | 0.273 |

Over the whole mesh at 300 K, with the branches numbered by frequency and the means weighted by heat capacity:

| Branch | Mean THz | Heat capacity (kJ/(m³ K)) | Mean speed (km/s) | Mean width (THz) | Particle conductivity (mW/(m K)) |
| --- | --- | --- | --- | --- | --- |
| 1 | 0.39 | 17.5 | 0.693 | 0.0421 | 22.8 |
| 2 | 0.46 | 17.5 | 0.681 | 0.0444 | 26.3 |
| 3 | 0.58 | 17.5 | 0.539 | 0.0480 | 24.5 |
| 4 | 0.66 | 17.5 | 0.417 | 0.0529 | 6.3 |
| 5 | 0.75 | 17.5 | 0.449 | 0.0521 | 5.4 |
| 6 | 0.83 | 17.5 | 0.384 | 0.0578 | 3.6 |
| 7 | 0.93 | 17.5 | 0.479 | 0.0757 | 7.0 |
| 8 | 1.00 | 17.5 | 0.280 | 0.0929 | 2.1 |
| 9 | 1.05 | 17.5 | 0.318 | 0.0955 | 2.6 |
| 10 | 1.10 | 17.5 | 0.243 | 0.1036 | 0.8 |
| 11 | 1.15 | 17.5 | 0.215 | 0.0954 | 0.7 |
| 12 | 1.19 | 17.5 | 0.174 | 0.1170 | 0.4 |
| 13 | 1.22 | 17.5 | 0.171 | 0.0991 | 0.5 |
| 14 | 1.27 | 17.5 | 0.195 | 0.0888 | 0.7 |
| 15 | 1.31 | 17.5 | 0.218 | 0.0958 | 0.7 |
| 16 | 1.35 | 17.5 | 0.211 | 0.0854 | 0.6 |
| 17 | 1.39 | 17.5 | 0.216 | 0.1005 | 0.6 |
| 18 | 1.43 | 17.5 | 0.242 | 0.1069 | 0.7 |
| 19 | 1.47 | 17.5 | 0.202 | 0.1131 | 0.5 |
| 20 | 1.51 | 17.5 | 0.244 | 0.1065 | 0.7 |
| 21 | 1.55 | 17.5 | 0.331 | 0.1107 | 1.3 |
| 22 | 1.59 | 17.5 | 0.289 | 0.1157 | 1.1 |
| 23 | 1.64 | 17.5 | 0.226 | 0.1212 | 0.8 |
| 24 | 1.69 | 17.5 | 0.199 | 0.1481 | 0.4 |
| 25 | 1.74 | 17.4 | 0.300 | 0.1321 | 1.2 |
| 26 | 1.79 | 17.4 | 0.288 | 0.1352 | 0.8 |
| 27 | 1.83 | 17.4 | 0.250 | 0.1499 | 0.6 |
| 28 | 1.90 | 17.4 | 0.213 | 0.1128 | 0.5 |
| 29 | 1.98 | 17.4 | 0.280 | 0.1157 | 0.8 |
| 30 | 2.05 | 17.4 | 0.206 | 0.1755 | 0.3 |
| 31 | 2.11 | 17.4 | 0.234 | 0.1545 | 0.4 |
| 32 | 2.16 | 17.4 | 0.242 | 0.1466 | 0.5 |
| 33 | 2.23 | 17.4 | 0.233 | 0.1402 | 0.5 |
| 34 | 2.28 | 17.4 | 0.268 | 0.1432 | 0.6 |
| 35 | 2.34 | 17.4 | 0.341 | 0.1494 | 1.0 |
| 36 | 2.40 | 17.3 | 0.265 | 0.1550 | 0.6 |
| 37 | 2.45 | 17.3 | 0.219 | 0.1503 | 0.5 |
| 38 | 2.49 | 17.3 | 0.190 | 0.1465 | 0.3 |
| 39 | 2.55 | 17.3 | 0.242 | 0.1335 | 0.5 |
| 40 | 2.59 | 17.3 | 0.223 | 0.1327 | 0.5 |
| 41 | 2.69 | 17.3 | 0.282 | 0.1188 | 0.9 |
| 42 | 2.75 | 17.3 | 0.208 | 0.1358 | 0.4 |
| 43 | 2.84 | 17.3 | 0.435 | 0.1358 | 1.8 |
| 44 | 2.89 | 17.2 | 0.146 | 0.1371 | 0.2 |
| 45 | 2.98 | 17.2 | 0.268 | 0.1364 | 0.7 |
| 46 | 3.06 | 17.2 | 0.224 | 0.1119 | 0.7 |
| 47 | 3.13 | 17.2 | 0.157 | 0.1083 | 0.3 |
| 48 | 3.33 | 17.1 | 0.587 | 0.1406 | 2.8 |
| 49 | 3.90 | 17.0 | 1.615 | 0.6366 | 4.0 |
| 50 | 4.89 | 16.7 | 2.248 | 0.3963 | 12.6 |
| 51 | 5.71 | 16.4 | 0.150 | 0.2510 | 0.1 |
| 52 | 5.82 | 16.3 | 0.371 | 0.3494 | 0.4 |
| 53 | 6.04 | 16.3 | 0.501 | 0.2012 | 1.5 |
| 54 | 6.12 | 16.2 | 0.239 | 0.3236 | 0.2 |
| 55 | 6.17 | 16.2 | 0.100 | 0.2903 | 0.0 |
| 56 | 6.27 | 16.2 | 0.181 | 0.2090 | 0.2 |
| 57 | 6.32 | 16.1 | 0.050 | 0.3139 | 0.0 |
| 58 | 6.37 | 16.1 | 0.091 | 0.2166 | 0.0 |
| 59 | 7.09 | 15.8 | 1.361 | 0.4058 | 4.9 |
| 60 | 7.61 | 15.5 | 0.453 | 0.7085 | 0.3 |

The heat capacity comes to 1.03 MJ/(m³ K), and the last column to 0.153 W/(m K). The mean mode moves at 0.35 km/s and has a width of 0.16 THz, against a mean spacing between branches of 7.72/60 = 0.13 THz. Weighted by the particle conductivity, the median speed is 1.10 km/s, the median lifetime 3.6 ps and the median mean free path 3.4 nm.

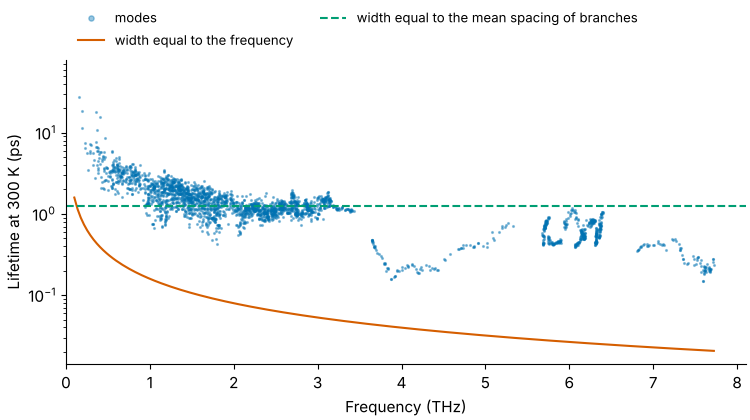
The lifetimes at 300 K of 2,500 modes of S2, picked at random from the mesh's distinct wave vectors. Modes below the dashed line overlap their neighbours, as do some above it where branches crowd. Below the solid line a mode would hardly oscillate, and none of those drawn lies there.

#### The conductivity

Conductivities are in W/(m K). x, y and z are the Cartesian axes in which the conventional cell's unit vectors are a = (−1.000, −0.002, 0.000), b = (0.413, 0.911, 0.007), c = (0.353, −0.265, −0.897).

| T (K) | xx | yy | zz | yz | xz | xy | Mean as particles | Mean between branches | Mean in total | Width ÷ frequency, capped at 100%, mean by heat capacity |
| --- | --- | --- | --- | --- | --- | --- | --- | --- | --- | --- |
| 50 | 0.249 | 0.736 | 1.694 | −0.648 | 0.016 | −0.012 | 0.837 | 0.056 | 0.893 | 1.1% |
| 100 | 0.142 | 0.439 | 1.015 | −0.414 | 0.007 | −0.004 | 0.437 | 0.095 | 0.532 | 2.3% |
| 150 | 0.112 | 0.340 | 0.777 | −0.321 | 0.004 | −0.002 | 0.299 | 0.111 | 0.410 | 3.4% |
| 200 | 0.099 | 0.288 | 0.649 | −0.268 | 0.003 | −0.001 | 0.227 | 0.119 | 0.346 | 4.5% |
| 300 | 0.087 | 0.235 | 0.512 | −0.208 | 0.002 | 0.000 | 0.153 | 0.125 | 0.278 | 6.8% |
| 400 | 0.083 | 0.207 | 0.437 | −0.174 | 0.002 | 0.000 | 0.115 | 0.127 | 0.242 | 9.1% |
| 500 | 0.081 | 0.189 | 0.388 | −0.151 | 0.001 | 0.000 | 0.092 | 0.127 | 0.219 | 11.4% |
| 600 | 0.080 | 0.177 | 0.354 | −0.134 | 0.001 | 0.000 | 0.077 | 0.127 | 0.204 | 13.6% |
| 750 | 0.081 | 0.165 | 0.317 | −0.115 | 0.001 | 0.000 | 0.062 | 0.126 | 0.187 | 17.0% |
| 900 | 0.082 | 0.156 | 0.290 | −0.101 | 0.001 | 0.000 | 0.051 | 0.125 | 0.176 | 20.4% |

At 300 K the principal values are 0.0870, 0.123 and 0.623, and the terms between branches give 45% of the mean. From 300 to 600 K the mean goes as T to the power −0.45, where particles with a classical heat capacity would give −1. The value at 50 K hangs on few modes, and is the least sure.

With the heat capacity C, the mean conductivity gives the diffusivity κ/C, which sets how fast a change of temperature spreads, and the effusivity √(κC), which sets how much heat a surface takes up.

| T (K) | κ (W/(m K)) | C (MJ/(m³ K)) | Diffusivity (mm²/s) | Effusivity (W √s/(m² K)) |
| --- | --- | --- | --- | --- |
| 100 | 0.532 | 0.895 | 0.594 | 690 |
| 300 | 0.278 | 1.03 | 0.270 | 540 |
| 600 | 0.204 | 1.05 | 0.194 | 460 |

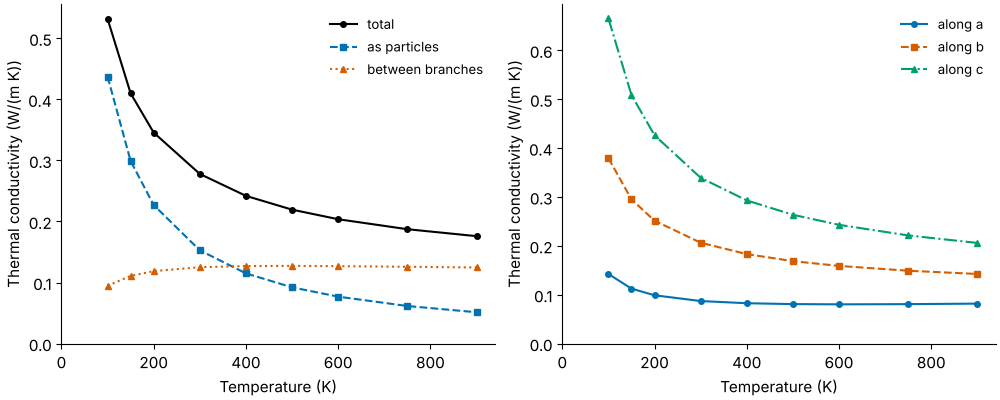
The lattice's thermal conductivity of S2, from the first run (on a mesh, with Lorentzian lines), as the mean over directions with its two parts (left), and in total along the conventional cell's axes (right).

#### Which phonons carry it

| Frequency (THz) | Particle conductivity at 300 K (mW/(m K)) |
| --- | --- |
| 0.00 to 0.39 | 43.6 |
| 0.39 to 0.77 | 41.3 |
| 0.77 to 1.16 | 17.1 |
| 1.16 to 1.55 | 6.3 |
| 1.55 to 1.93 | 5.8 |
| 1.93 to 2.32 | 3.4 |
| 2.32 to 2.70 | 4.0 |
| 2.70 to 3.09 | 3.9 |
| 3.09 to 3.48 | 3.1 |
| 3.48 to 3.86 | 1.0 |
| 3.86 to 4.25 | 2.6 |
| 4.25 to 4.64 | 3.3 |
| 4.64 to 5.02 | 6.0 |
| 5.02 to 5.41 | 3.8 |
| 5.41 to 5.79 | 0.2 |
| 5.79 to 6.18 | 2.0 |
| 6.18 to 6.57 | 0.2 |
| 6.57 to 6.95 | 0.8 |
| 6.95 to 7.34 | 3.9 |
| 7.34 to 7.73 | 0.5 |

| Mean free path up to (nm) | Share of the particle conductivity |
| --- | --- |
| 0.12 | 0.3% |
| 0.24 | 2.3% |
| 0.48 | 9.1% |
| 0.96 | 25.6% |
| 1.9 | 41.5% |
| 3.9 | 52.5% |
| 7.7 | 68.9% |
| 15 | 80.8% |
| 31 | 88.6% |

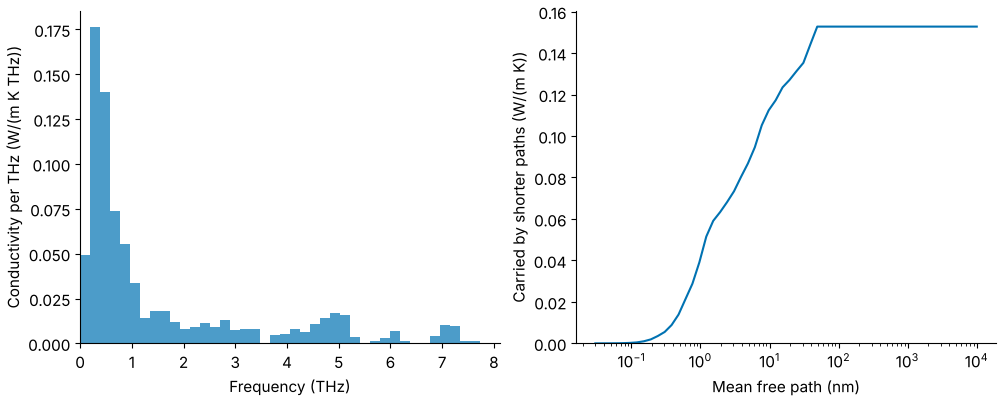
Which phonons of S2 carry the particle part of the conductivity at 300 K, by frequency (left) and accumulated over mean free path (right). Half of it comes from under 0.7 THz, and half from paths shorter than 3.4 nm.

Walls a distance L apart add a rate of about v/L to each mode. This is the mean conductivity with them, taking the terms between branches as unchanged, beside that of an isotopically pure crystal.

| T (K) | Large crystal | L = 10 nm | L = 30 nm | L = 100 nm | L = 1,000 nm | No isotopes |
| --- | --- | --- | --- | --- | --- | --- |
| 100 | 0.532 | 0.301 | 0.380 | 0.453 | 0.519 | 0.532 |
| 300 | 0.278 | 0.229 | 0.251 | 0.267 | 0.276 | 0.278 |
| 600 | 0.204 | 0.187 | 0.195 | 0.201 | 0.203 | 0.204 |

#### Convergence

At 300 K, as means over directions in W/(m K):

| Run | Wave vectors | Range of the constants (Å) | As particles | Between branches | Total |
| --- | --- | --- | --- | --- | --- |
| Main | 378 | 6.76 | 0.153 | 0.125 | 0.278 |
| Coarser mesh | 140 | 6.76 | 0.148 | 0.124 | 0.272 |
| Coarser mesh and shorter range | 140 | 5.55 | 0.225 | 0.119 | 0.344 |

The potential was tested against r²SCAN+rVV10 in a cell of 20 atoms of S2, at rest and with every atom moved at random by about 0.06 Å along each axis, one way and then the opposite way. The part of the forces that changes sign is harmonic, and the part that keeps its sign is anharmonic.

| Part | DFT's rms force (eV/Å) | The potential's over DFT's, by least squares | Rms miss |
| --- | --- | --- | --- |
| Harmonic | 0.3821 | 0.76 | 32% |
| Anharmonic | 0.0785 | 0.80 | 25% |

The runs' differences give an error bar on the mean at 300 K. Where the finer mesh gives more, what a mesh misses is taken to go as its spacing. The particle part goes as the harmonic constants to the power 3.5, over the square of the cubic ones, and the coherence roughly as the root of the harmonic ones. Scaling each set to match DFT's forces gives the last two rows.

| Source | Arithmetic | Change (W/(m K)) |
| --- | --- | --- |
| Mesh, carried on to an endless one | (0.278 − 0.272)/(∛(378/140) − 1) | 0.015 |
| Range of the constants | 0.344 − 0.272 | 0.072 |
| The potential against DFT, in the particle part | 0.153 × (0.80²/0.76^3.5 − 1) | 0.103 |
| The potential against DFT, in the coherence | 0.125 × (1/√0.76 − 1) | 0.018 |

The root of the sum of their squares is 0.128 W/(m K).

A finite mesh misses the longest sound waves, and relaxation times treat collisions that keep the crystal momentum as if they resisted the flow. Both tend to make the value too low, and leaving out four-phonon scattering and defects makes it too high.

### The polymorph's values

At 300 K the mean is 0.28 ± 0.13 W/(m K). That bar is the mean's alone, and covers the mesh and the range of the third-order constants, and the potential's difference from DFT. It doesn't cover the harmonic supercell's size, four-phonon scattering, the shift of frequencies with temperature or defects, which may matter more.

At 300 K S2 conducts 0.0871, 0.206 and 0.339 W/(m K) along its conventional axes a, b and c. Half of its particle part comes from mean free paths under 3.4 nm, and grains of 30 nm would bring the mean down to 0.251 W/(m K).

In S2 a shorter range for the third-order constants changes the value by 27%, so it isn't converged in that range. For these phonons DFT's structure of S2 was relaxed afresh in PET-MAD, which changed it by 5.3% in volume and up to 0.46 Å in an atom's place. The phonons are those of the result, which can differ from the search's structure too. In S2 45% of the rms force at 600 K isn't harmonic, so its values at that temperature and above are rough. No separate long-range electric term is added to the phonons, so the splitting of longitudinal from transverse optical modes is missing at Γ and rough near it. The values are for a perfect crystal, and assume that the phase survives at each temperature.



## Local structure and the atoms' vibrations of polymorph S2

The potential here is PET-MAD (pet-mad-s v1.6.0), an open one that learned r²SCAN and covers these elements. It has no spin–orbit coupling, and no bar covers that. Po is given a mass of 208.98, and the heat and damage of radioactive decay are left out.

Total scattering and X-ray absorption fine structure see distances between atoms, blurred by vibration. Neighbours tend to move together, so the blur is less than their separate motions would give. For two atoms joined by the unit vector d, the mean square relative displacement is σ² = d·U₁·d + d·U₂·d − 2⟨(d·u₁)(d·u₂)⟩, where U is an atom's own mean square displacement and the last term is summed over all the phonons with their phases.

### Polymorph S2

The phonons are PET-MAD's, from a supercell of 160 atoms and a mesh of 12×10×8 wave vectors. Distances are those of its static structure, with no thermal expansion.

#### Near contacts

Each row is a set of contacts that symmetry makes equal, in the first shell of its two elements. Two elements are listed if their shortest distance is within 1.25 times the larger of their nearest-neighbour distances. A shell ends at the widest gap in their distances that begins within 1.35 times the shortest. σ² is in Å². The last column is the share of the two atoms' separate motion at 300 K that their moving together removes.

| Pair | Length (Å) | In the primitive cell | σ² at 20 K | σ² at 100 K | σ² at 200 K | σ² at 300 K | σ² at 450 K | σ² at 600 K | Correlation |
| --- | --- | --- | --- | --- | --- | --- | --- | --- | --- |
| V–V | 2.557 | 1 | 0.0031 | 0.0042 | 0.0065 | 0.0091 | 0.0132 | 0.0175 | 70% |
| V–V | 2.576 | 1 | 0.0033 | 0.0047 | 0.0074 | 0.0105 | 0.0153 | 0.0201 | 68% |
| Rb–V | 4.548 | 1 | 0.0052 | 0.0109 | 0.0201 | 0.0297 | 0.0442 | 0.0588 | 35% |
| Rb–V | 4.557 | 1 | 0.0052 | 0.0109 | 0.0202 | 0.0297 | 0.0442 | 0.0588 | 35% |
| Rb–V | 4.702 | 1 | 0.0062 | 0.0150 | 0.0283 | 0.0420 | 0.0626 | 0.0834 | 33% |
| Rb–V | 4.708 | 1 | 0.0061 | 0.0147 | 0.0276 | 0.0410 | 0.0611 | 0.0813 | 33% |
| Rb–V | 4.821 | 1 | 0.0066 | 0.0165 | 0.0313 | 0.0465 | 0.0694 | 0.0923 | 34% |
| Rb–V | 4.840 | 1 | 0.0066 | 0.0165 | 0.0312 | 0.0463 | 0.0691 | 0.0920 | 33% |
| Rb–V | 4.944 | 1 | 0.0070 | 0.0182 | 0.0347 | 0.0516 | 0.0770 | 0.1025 | 29% |
| Rb–V | 4.953 | 1 | 0.0073 | 0.0198 | 0.0380 | 0.0564 | 0.0843 | 0.1122 | 27% |
| Rb–V | 4.982 | 1 | 0.0074 | 0.0202 | 0.0387 | 0.0576 | 0.0861 | 0.1146 | 24% |
| Rb–V | 4.984 | 1 | 0.0067 | 0.0171 | 0.0325 | 0.0483 | 0.0720 | 0.0959 | 27% |
| Rb–V | 4.992 | 1 | 0.0070 | 0.0184 | 0.0350 | 0.0521 | 0.0777 | 0.1035 | 22% |
| Rb–V | 5.036 | 1 | 0.0075 | 0.0205 | 0.0393 | 0.0584 | 0.0873 | 0.1162 | 21% |
| Rb–V | 5.299 | 1 | 0.0064 | 0.0161 | 0.0305 | 0.0452 | 0.0674 | 0.0897 | 26% |
| Rb–V | 5.316 | 1 | 0.0064 | 0.0160 | 0.0302 | 0.0448 | 0.0669 | 0.0890 | 26% |
| V–Po | 2.736 | 1 | 0.0022 | 0.0029 | 0.0045 | 0.0064 | 0.0093 | 0.0122 | 86% |
| V–Po | 2.743 | 1 | 0.0022 | 0.0028 | 0.0044 | 0.0062 | 0.0091 | 0.0120 | 86% |
| V–Po | 2.744 | 1 | 0.0023 | 0.0029 | 0.0045 | 0.0064 | 0.0093 | 0.0123 | 85% |
| V–Po | 2.749 | 1 | 0.0023 | 0.0030 | 0.0047 | 0.0066 | 0.0097 | 0.0128 | 85% |
| V–Po | 2.752 | 1 | 0.0023 | 0.0029 | 0.0046 | 0.0064 | 0.0094 | 0.0124 | 85% |
| V–Po | 2.754 | 1 | 0.0023 | 0.0029 | 0.0045 | 0.0064 | 0.0093 | 0.0122 | 84% |
| V–Po | 2.764 | 1 | 0.0023 | 0.0030 | 0.0046 | 0.0066 | 0.0096 | 0.0126 | 84% |
| V–Po | 2.765 | 1 | 0.0023 | 0.0031 | 0.0049 | 0.0069 | 0.0101 | 0.0133 | 83% |
| V–Po | 2.766 | 1 | 0.0023 | 0.0030 | 0.0048 | 0.0067 | 0.0098 | 0.0130 | 85% |
| V–Po | 2.768 | 1 | 0.0024 | 0.0032 | 0.0050 | 0.0072 | 0.0105 | 0.0139 | 85% |
| V–Po | 2.775 | 1 | 0.0024 | 0.0031 | 0.0050 | 0.0071 | 0.0103 | 0.0136 | 84% |
| V–Po | 2.776 | 1 | 0.0024 | 0.0032 | 0.0052 | 0.0074 | 0.0108 | 0.0143 | 84% |
| V–Po | 2.858 | 1 | 0.0027 | 0.0042 | 0.0071 | 0.0102 | 0.0151 | 0.0200 | 76% |
| V–Po | 2.861 | 1 | 0.0027 | 0.0041 | 0.0069 | 0.0100 | 0.0147 | 0.0195 | 73% |
| V–Po | 2.866 | 1 | 0.0028 | 0.0044 | 0.0074 | 0.0108 | 0.0159 | 0.0210 | 75% |
| V–Po | 2.866 | 1 | 0.0028 | 0.0043 | 0.0073 | 0.0106 | 0.0156 | 0.0207 | 72% |
| V–Po | 2.868 | 1 | 0.0027 | 0.0040 | 0.0068 | 0.0097 | 0.0143 | 0.0190 | 75% |
| V–Po | 2.872 | 1 | 0.0027 | 0.0042 | 0.0071 | 0.0102 | 0.0151 | 0.0200 | 77% |
| V–Po | 2.876 | 1 | 0.0028 | 0.0043 | 0.0073 | 0.0105 | 0.0155 | 0.0206 | 74% |
| V–Po | 2.877 | 1 | 0.0027 | 0.0041 | 0.0069 | 0.0099 | 0.0146 | 0.0194 | 72% |
| V–Po | 2.882 | 1 | 0.0027 | 0.0042 | 0.0072 | 0.0104 | 0.0153 | 0.0202 | 74% |
| V–Po | 2.885 | 1 | 0.0027 | 0.0042 | 0.0071 | 0.0102 | 0.0151 | 0.0199 | 77% |
| V–Po | 2.893 | 1 | 0.0028 | 0.0044 | 0.0075 | 0.0109 | 0.0160 | 0.0213 | 74% |
| V–Po | 2.902 | 1 | 0.0029 | 0.0046 | 0.0079 | 0.0114 | 0.0168 | 0.0223 | 68% |
| Rb–Po | 3.668 | 1 | 0.0037 | 0.0077 | 0.0145 | 0.0215 | 0.0321 | 0.0427 | 54% |
| Rb–Po | 3.669 | 1 | 0.0036 | 0.0076 | 0.0143 | 0.0212 | 0.0316 | 0.0421 | 54% |
| Rb–Po | 3.693 | 1 | 0.0037 | 0.0079 | 0.0149 | 0.0220 | 0.0329 | 0.0438 | 60% |
| Rb–Po | 3.697 | 1 | 0.0037 | 0.0078 | 0.0147 | 0.0217 | 0.0324 | 0.0431 | 60% |
| Rb–Po | 3.746 | 1 | 0.0039 | 0.0088 | 0.0167 | 0.0247 | 0.0369 | 0.0491 | 55% |
| Rb–Po | 3.761 | 1 | 0.0041 | 0.0096 | 0.0182 | 0.0271 | 0.0404 | 0.0538 | 44% |
| Rb–Po | 3.765 | 1 | 0.0039 | 0.0089 | 0.0168 | 0.0249 | 0.0372 | 0.0495 | 54% |
| Rb–Po | 3.770 | 1 | 0.0042 | 0.0097 | 0.0185 | 0.0274 | 0.0410 | 0.0545 | 44% |
| Rb–Po | 3.803 | 1 | 0.0043 | 0.0100 | 0.0191 | 0.0284 | 0.0424 | 0.0564 | 50% |
| Rb–Po | 3.813 | 1 | 0.0045 | 0.0109 | 0.0207 | 0.0308 | 0.0461 | 0.0614 | 52% |
| Rb–Po | 3.850 | 1 | 0.0045 | 0.0113 | 0.0215 | 0.0320 | 0.0479 | 0.0638 | 46% |
| Rb–Po | 3.855 | 1 | 0.0045 | 0.0115 | 0.0220 | 0.0328 | 0.0490 | 0.0652 | 41% |
| Rb–Po | 3.856 | 1 | 0.0045 | 0.0111 | 0.0212 | 0.0315 | 0.0471 | 0.0627 | 45% |
| Rb–Po | 3.865 | 1 | 0.0050 | 0.0130 | 0.0251 | 0.0374 | 0.0559 | 0.0745 | 47% |
| Rb–Po | 3.871 | 1 | 0.0047 | 0.0122 | 0.0235 | 0.0350 | 0.0523 | 0.0697 | 38% |
| Rb–Po | 3.875 | 1 | 0.0047 | 0.0119 | 0.0227 | 0.0338 | 0.0505 | 0.0673 | 45% |
| Rb–Po | 3.875 | 1 | 0.0049 | 0.0129 | 0.0248 | 0.0369 | 0.0551 | 0.0734 | 41% |
| Rb–Po | 3.892 | 1 | 0.0050 | 0.0132 | 0.0254 | 0.0379 | 0.0566 | 0.0754 | 41% |
| Rb–Po | 3.904 | 1 | 0.0054 | 0.0145 | 0.0280 | 0.0418 | 0.0625 | 0.0833 | 48% |
| Rb–Po | 3.908 | 1 | 0.0054 | 0.0147 | 0.0285 | 0.0424 | 0.0634 | 0.0845 | 48% |
| Rb–Po | 3.976 | 1 | 0.0059 | 0.0171 | 0.0332 | 0.0495 | 0.0741 | 0.0988 | 40% |
| Rb–Po | 3.980 | 1 | 0.0058 | 0.0168 | 0.0326 | 0.0486 | 0.0728 | 0.0970 | 39% |
| Rb–Po | 4.064 | 1 | 0.0066 | 0.0199 | 0.0388 | 0.0579 | 0.0866 | 0.1154 | 34% |
| Rb–Po | 4.069 | 1 | 0.0064 | 0.0191 | 0.0372 | 0.0556 | 0.0832 | 0.1108 | 33% |
| Rb–Po | 4.090 | 1 | 0.0070 | 0.0220 | 0.0430 | 0.0642 | 0.0961 | 0.1281 | 32% |
| Rb–Po | 4.096 | 1 | 0.0059 | 0.0175 | 0.0341 | 0.0509 | 0.0761 | 0.1014 | 28% |
| Rb–Po | 4.103 | 1 | 0.0061 | 0.0183 | 0.0357 | 0.0533 | 0.0798 | 0.1063 | 25% |
| Rb–Po | 4.104 | 1 | 0.0071 | 0.0225 | 0.0440 | 0.0657 | 0.0984 | 0.1312 | 27% |
| Rb–Po | 4.138 | 1 | 0.0069 | 0.0213 | 0.0416 | 0.0621 | 0.0930 | 0.1239 | 30% |
| Rb–Po | 4.140 | 1 | 0.0064 | 0.0191 | 0.0373 | 0.0556 | 0.0832 | 0.1109 | 24% |
| Rb–Po | 4.150 | 1 | 0.0072 | 0.0228 | 0.0447 | 0.0667 | 0.0999 | 0.1331 | 27% |
| Rb–Po | 4.174 | 1 | 0.0068 | 0.0212 | 0.0413 | 0.0617 | 0.0924 | 0.1231 | 22% |
| Rb–Po | 4.201 | 1 | 0.0062 | 0.0186 | 0.0361 | 0.0539 | 0.0807 | 0.1075 | 20% |
| Rb–Po | 4.224 | 1 | 0.0061 | 0.0181 | 0.0352 | 0.0525 | 0.0786 | 0.1047 | 19% |
| Rb–Po | 4.308 | 1 | 0.0080 | 0.0265 | 0.0519 | 0.0776 | 0.1162 | 0.1549 | 15% |
| Rb–Po | 4.362 | 1 | 0.0085 | 0.0291 | 0.0572 | 0.0855 | 0.1280 | 0.1706 | 10% |
| Po–Po | 3.221 | 1 | 0.0019 | 0.0039 | 0.0072 | 0.0107 | 0.0159 | 0.0212 | 72% |
| Po–Po | 3.229 | 1 | 0.0020 | 0.0039 | 0.0073 | 0.0108 | 0.0161 | 0.0214 | 70% |
| Po–Po | 3.230 | 1 | 0.0020 | 0.0040 | 0.0073 | 0.0109 | 0.0162 | 0.0215 | 69% |
| Po–Po | 3.230 | 1 | 0.0019 | 0.0039 | 0.0073 | 0.0108 | 0.0160 | 0.0213 | 72% |
| Po–Po | 3.236 | 1 | 0.0020 | 0.0039 | 0.0073 | 0.0108 | 0.0161 | 0.0215 | 71% |
| Po–Po | 3.243 | 1 | 0.0020 | 0.0040 | 0.0075 | 0.0111 | 0.0165 | 0.0220 | 70% |
| Po–Po | 3.269 | 1 | 0.0021 | 0.0046 | 0.0086 | 0.0127 | 0.0190 | 0.0253 | 65% |
| Po–Po | 3.270 | 1 | 0.0021 | 0.0046 | 0.0087 | 0.0129 | 0.0192 | 0.0256 | 65% |
| Po–Po | 3.276 | 1 | 0.0021 | 0.0044 | 0.0082 | 0.0121 | 0.0181 | 0.0241 | 67% |
| Po–Po | 3.282 | 1 | 0.0021 | 0.0045 | 0.0084 | 0.0124 | 0.0185 | 0.0247 | 66% |
| Po–Po | 3.294 | 1 | 0.0022 | 0.0050 | 0.0094 | 0.0139 | 0.0207 | 0.0275 | 64% |
| Po–Po | 3.297 | 1 | 0.0022 | 0.0049 | 0.0092 | 0.0137 | 0.0204 | 0.0272 | 64% |

Where a shell is narrow, a measurement sees its thermal σ² and the static variance of its lengths added together. By kind, and split at any gap of over 0.2 Å, these are:

| Pair | Contacts in the primitive cell | Mean length (Å) | Static variance (Å²) | Thermal σ² at 20 K (Å²) | At 300 K | Range of lengths (Å) | Range of σ² at 300 K |
| --- | --- | --- | --- | --- | --- | --- | --- |
| V–V | 2 | 2.567 | 0.0001 | 0.0032 | 0.0098 | 2.557 to 2.576 | 0.0091 to 0.0105 |
| Rb–V from 4.55 Å | 12 | 4.839 | 0.0273 | 0.0066 | 0.0466 | 4.548 to 5.036 | 0.0297 to 0.0584 |
| Rb–V from 5.30 Å | 2 | 5.308 | 0.0001 | 0.0064 | 0.0450 | 5.299 to 5.316 | 0.0448 to 0.0452 |
| V–Po | 24 | 2.817 | 0.0036 | 0.0025 | 0.0085 | 2.736 to 2.902 | 0.0062 to 0.0114 |
| Rb–Po | 36 | 3.953 | 0.0346 | 0.0054 | 0.0437 | 3.668 to 4.362 | 0.0212 to 0.0855 |
| Po–Po | 12 | 3.256 | 0.0007 | 0.0020 | 0.0119 | 3.221 to 3.297 | 0.0107 to 0.0139 |

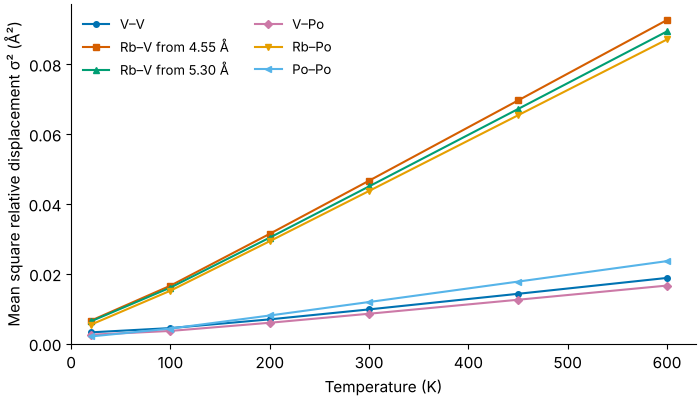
The mean σ² of each kind of near contact in S2. A stiff bond has a small value that rises slowly.

#### Pair distribution

Every pair within 13.5 Å adds a Gaussian of variance σ² at its distance. With ρᵢⱼ(r) the pairs of two elements per Å and per atom, each counted from both of its atoms, ρ the atoms per Å³ and w an element's weight, G(r) = Σ wᵢ·wⱼ·ρᵢⱼ(r)/(⟨w⟩²·r) − 4πr·ρ. Here ρ = 1/39.315. For X-rays w is taken as the atomic number. At 300 K, in 1/Å²:

| r (Å) | X-rays |
| --- | --- |
| 1.20 | −0.38 |
| 1.30 | −0.42 |
| 1.40 | −0.45 |
| 1.50 | −0.48 |
| 1.60 | −0.51 |
| 1.70 | −0.54 |
| 1.80 | −0.58 |
| 1.90 | −0.61 |
| 2.00 | −0.64 |
| 2.10 | −0.67 |
| 2.20 | −0.70 |
| 2.30 | −0.73 |
| 2.40 | −0.76 |
| 2.50 | −0.75 |
| 2.60 | −0.59 |
| 2.70 | 0.19 |
| 2.80 | 0.64 |
| 2.90 | 0.09 |
| 3.00 | −0.40 |
| 3.10 | 0.03 |
| 3.20 | 1.15 |
| 3.30 | 1.13 |
| 3.40 | 0.02 |
| 3.50 | −0.58 |
| 3.60 | −0.49 |
| 3.70 | −0.16 |
| 3.80 | 0.24 |
| 3.90 | 0.67 |
| 4.00 | 0.85 |
| 4.10 | 0.75 |
| 4.20 | 0.67 |
| 4.30 | 0.62 |
| 4.40 | 0.52 |
| 4.50 | 0.37 |
| 4.60 | 0.14 |
| 4.70 | −0.06 |
| 4.80 | −0.13 |
| 4.90 | −0.25 |
| 5.00 | −0.52 |
| 5.10 | −0.79 |
| 5.20 | −0.81 |
| 5.30 | −0.49 |
| 5.40 | 0.03 |
| 5.50 | 0.11 |
| 5.60 | −0.39 |
| 5.70 | −0.81 |
| 5.80 | −0.84 |
| 5.90 | −0.72 |
| 6.00 | −0.64 |
| 6.10 | −0.60 |
| 6.20 | −0.41 |
| 6.30 | 0.10 |
| 6.40 | 0.80 |
| 6.50 | 1.15 |
| 6.60 | 0.92 |
| 6.70 | 0.44 |
| 6.80 | 0.06 |
| 6.90 | −0.09 |
| 7.00 | −0.07 |
| 7.10 | 0.00 |
| 7.20 | 0.02 |
| 7.30 | −0.04 |
| 7.40 | −0.04 |
| 7.50 | 0.09 |
| 7.60 | 0.23 |
| 7.70 | 0.20 |
| 7.80 | −0.03 |
| 7.90 | −0.26 |
| 8.00 | −0.29 |

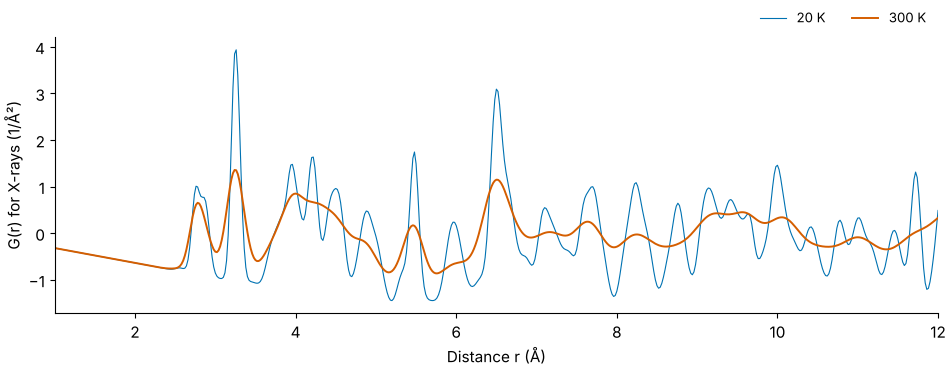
The reduced pair distribution function of S2 at 20 and 300 K, weighted for X-rays. The peaks' widths come from harmonic vibration alone, with no instrument's blur.

#### Kinetic energies and isotopes

An atom's kinetic energy K is half of its share of every mode's energy, and its mean force constant is its mass times its mean square angular frequency. K exceeds the classical 3kT/2 by an amount that, when hot, goes as the force constant over the mass, so among one element's sites the stiffest draws the heavy isotopes most. Modes too soft to count elsewhere are given their classical energy here. For a nominal isotope one unit heavier than the element's mean mass m, whether or not it has one, ln β = (K/kT − 3/2)/(m + 1), to first order in the mass. For the first site below at 300 K that is (41.528/25.852 − 1.5)/(50.94 + 1) = 2.05×10⁻³. Between two phases at equilibrium the difference of their 1000 ln β is the vibrational part of the fractionation, per thousand. In the heaviest elements the nucleus's size matters more.

| Element | Atoms | Nearest neighbour (Å) | K at 20 K (meV) | K at 300 K | K at 600 K | Force constant (N/m) | 1000 ln β at 300 K | At 600 K |
| --- | --- | --- | --- | --- | --- | --- | --- | --- |
| V | 1 | 2.576 | 17.361 | 41.528 | 78.948 | 113 | 2.05 | 0.52 |
| V | 1 | 2.557 | 17.490 | 41.568 | 78.969 | 115 | 2.08 | 0.53 |
| V | 1 | 2.557 | 17.423 | 41.545 | 78.957 | 114 | 2.06 | 0.52 |
| V | 1 | 2.576 | 17.216 | 41.480 | 78.924 | 111 | 2.01 | 0.51 |
| Rb | 1 | 3.761 | 5.266 | 39.010 | 77.672 | 16 | 0.10 | 0.03 |
| Rb | 1 | 3.668 | 6.119 | 39.112 | 77.723 | 23 | 0.15 | 0.04 |
| Rb | 1 | 3.770 | 5.257 | 39.010 | 77.672 | 16 | 0.10 | 0.03 |
| Rb | 1 | 3.669 | 6.167 | 39.117 | 77.726 | 23 | 0.15 | 0.04 |
| Po | 1 | 2.868 | 6.497 | 39.180 | 77.758 | 67 | not calculated | not calculated |
| Po | 1 | 2.736 | 6.369 | 39.220 | 77.778 | 74 | not calculated | not calculated |
| Po | 1 | 2.744 | 6.354 | 39.219 | 77.778 | 74 | not calculated | not calculated |
| Po | 1 | 2.877 | 6.259 | 39.155 | 77.745 | 63 | not calculated | not calculated |
| Po | 1 | 2.743 | 6.353 | 39.218 | 77.777 | 73 | not calculated | not calculated |
| Po | 1 | 2.872 | 6.496 | 39.179 | 77.757 | 67 | not calculated | not calculated |
| Po | 1 | 2.861 | 6.505 | 39.183 | 77.759 | 67 | not calculated | not calculated |
| Po | 1 | 2.754 | 6.407 | 39.214 | 77.775 | 73 | not calculated | not calculated |
| Po | 1 | 2.768 | 6.163 | 39.177 | 77.757 | 67 | not calculated | not calculated |
| Po | 1 | 2.858 | 6.501 | 39.182 | 77.758 | 67 | not calculated | not calculated |
| Po | 1 | 2.876 | 6.239 | 39.151 | 77.743 | 62 | not calculated | not calculated |
| Po | 1 | 2.764 | 6.413 | 39.216 | 77.776 | 73 | not calculated | not calculated |

### Limits

As a test, six supercells were drawn from the harmonic phonons' own distribution of displacements, with zero-point motion. This is the rms force that the harmonic constants miss in them, as a share of the whole, at the first of 100, 300 and 600 K where it passes 40%. A large share need not shift an element's mean frequency much.

| T (K) | All atoms of S2 | V | Rb | Po |
| --- | --- | --- | --- | --- |
| 600 | 45% | 43% | 60% | 43% |

The motion is harmonic, so the peaks are symmetric. These values have no error bar of their own. For these phonons DFT's structure of S2 was relaxed afresh in PET-MAD, which changed it by 5.3% in volume and up to 0.46 Å in an atom's place. The phonons are those of the result, which can differ from the search's structure too. In S2 45% of the rms force at 600 K isn't harmonic, so its values at that temperature and above are rough. No separate long-range electric term is added to the phonons, so the splitting of longitudinal from transverse optical modes is missing at Γ and rough near it. No neutron scattering length is tabulated for Po in pymatgen, so no G(r) is given for neutrons.

